# Simulated properties of Sc2Ti3Si3H30, polymorph S23

The nominal charges in Sc2Ti3Si3H30 are Sc +3, Ti +4, Si +4 and H -1. A structure search gave the polymorphs and their orderings their names. “The learned potential” is the interatomic potential of that search. These logs supplement a report on the compound, whose other calculations supply the inputs that aren't derived here.

S23, an ordered state, as relaxed in r²SCAN+rVV10 with no U, in fractional coordinates:
P1; a 3.055, b 5.156, c 25.862, α 90.8, β 92.5, γ 90.1
Sc 0.598 0.741 0.131
Sc 0.207 0.513 0.443
Ti 0.114 0.266 0.176
Ti 0.160 0.243 0.303
Ti 0.691 0.989 0.395
Si 0.636 0.984 0.238
Si 0.639 0.519 0.244
Si 0.166 0.743 0.324
H 0.788 0.943 0.592
H 0.311 0.373 0.637
H 0.543 0.391 0.763
H 0.624 0.394 0.880
H 0.491 0.925 0.047
H 0.978 0.013 0.948
H 0.429 0.481 0.625
H 0.017 0.893 0.811
H 0.205 0.906 0.436
H 0.165 0.228 0.513
H 0.674 0.229 0.342
H 0.599 0.336 0.134
H 0.692 0.645 0.403
H 0.621 0.037 0.059
H 0.097 0.991 0.131
H 0.338 0.325 0.523
H 0.092 0.879 0.689
H 0.143 0.984 0.828
H 0.845 0.906 0.936
H 0.304 0.468 0.003
H 0.474 0.497 0.870
H 0.969 0.980 0.703
H 0.651 0.473 0.743
H 0.719 0.619 0.488
H 0.773 0.864 0.567
H 0.709 0.260 0.443
H 0.112 0.607 0.170
H 0.188 0.210 0.383
H 0.417 0.445 0.979
H 0.084 0.639 0.086
Sc has 7 or 10 H at 1.96–2.35 Å (uncounted ones from 2.38); Ti has 3 to 7 H at 1.77–2.08 Å; H–H contacts of 0.74–0.76 Å.
By those neighbours, the Sc polyhedra share faces with one another and form chains; the Ti polyhedra share corners and edges with one another and form chains; no two Si share an anion. All the bonds between cations and anions together form isolated groups and sheets.

A calculation below may use another cell or other axes, or relax the structure again.

## Powder patterns and thermal motion of polymorph S23

DFT here is VASP in r²SCAN+rVV10.

The phonons here are calculated in the learned interatomic potential that was used for the structure search.

A powder pattern is how a laboratory would recognise the phase. The lines' places follow from the cell by Bragg's law, λ = 2d sin θ, and their strengths from the structure factor F = Σ f·exp(−2π² g·U·g)·exp(2πi g·r), summed over the atoms. Here g is the reciprocal vector of length 1/d, r an atom's place, U its tensor of mean square displacements, and f its scattering strength. For X-rays f starts at the atomic number and falls with sin θ/λ, and for neutrons it's a fixed length, which doesn't grow with the atomic number. Both come from standard tables for neutral, natural atoms. The wavelength is set to λ = 1.5406 Å (copper Kα₁) throughout.

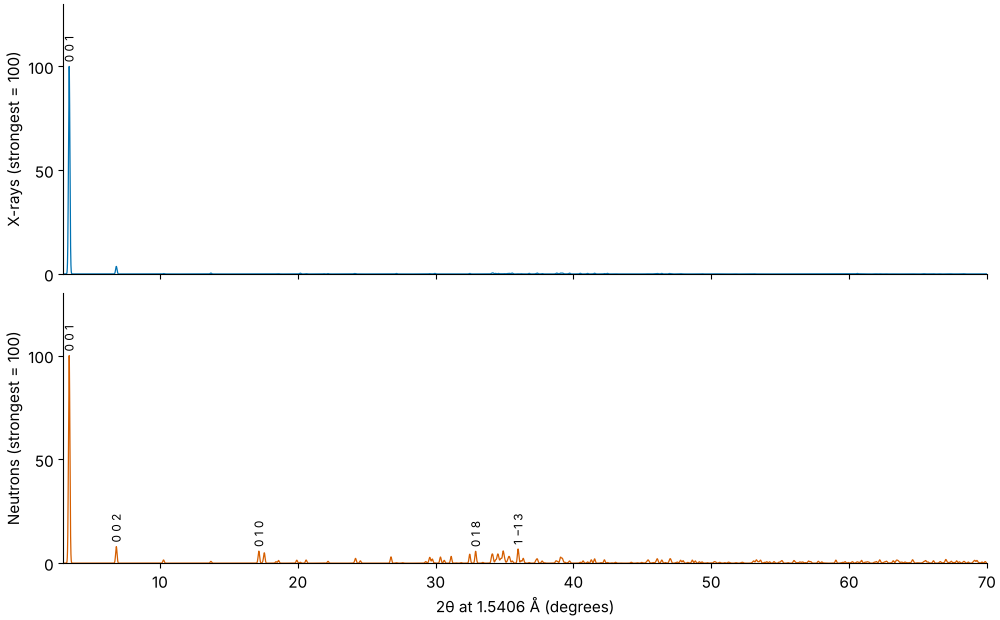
The calculated powder pattern of S23, for X-rays (top) and neutrons (bottom). Lines are given a full width of 0.12°, and some strong peaks are labelled, in the conventional cell of S23, by the reflection that adds the most at their top.

### Polymorph S23

DFT's static cell, in P1, has a = 3.055, b = 5.156 and c = 25.862 Å, with α = 90.8°, β = 92.5° and γ = 90.1°. No thermal expansion could be calculated for it, so that cell is used, and a warm sample's lines would shift.

Its harmonic phonons in the learned potential aren't all real as interpolated, so no thermal factors are applied, and the lines at high angles are too strong.

#### The strongest X-ray line, worked through

For 0 0 1, d = 25.8356 Å, so 2θ = 3.42° and sin θ/λ = 0.0194 per Å. Each element's sum is over its atoms in the calculated cell of 38, and holds their phases.

| Element | f (electrons) | Sum, real part | Imaginary part |
| --- | --- | --- | --- |
| H | 0.99 | 0.006 | −4.157 |
| Si | 13.91 | −0.337 | 2.889 |
| Sc | 20.86 | −0.256 | 1.080 |
| Ti | 21.86 | −0.672 | 2.454 |

Adding f times each sum gives |F| = 114.9 electrons. The line's strength is |F|² times the number of equivalent reflections, 2, times the Lorentz and polarisation factor (1 + cos²2θ)/(sin²θ·cos θ) = 2246.8. Neutrons have the same form without the factor 1 + cos²2θ.

#### Lines

From 2θ = 3.1° to 70°, 58 distinct reflections reach 1% of the strongest for X-rays or for neutrons. Reflections that overlap are listed apart.

| h k l | d (Å) | 2θ (°) | Equivalents | X-ray F (electrons) | X-ray strength (strongest = 100) | Neutron F (fm) | Neutron strength (strongest = 100) |
| --- | --- | --- | --- | --- | --- | --- | --- |
| 0 0 1 | 25.8356 | 3.42 | 2 | 114.9 | 100.0 | 32.4 | 100.0 |
| 0 0 2 | 12.9178 | 6.84 | 2 | 43.9 | 3.6 | 18.3 | 8.0 |
| 0 0 3 | 8.6119 | 10.26 | 2 | 15.1 | 0.2 | 12.0 | 1.5 |
| 0 0 5 | 5.1671 | 17.15 | 2 | 6.2 | 0.0 | 17.9 | 1.2 |
| 0 1 0 | 5.1551 | 17.19 | 2 | 4.4 | 0.0 | 35.5 | 4.8 |
| 0 1 1 | 5.0418 | 17.58 | 2 | 7.0 | 0.0 | 36.6 | 4.9 |
| 0 1 2 | 4.7648 | 18.61 | 2 | 25.0 | 0.2 | 19.9 | 1.3 |
| 0 1 −3 | 4.4510 | 19.93 | 2 | 4.6 | 0.0 | 22.3 | 1.4 |
| 0 0 6 | 4.3059 | 20.61 | 2 | 25.3 | 0.1 | 23.7 | 1.5 |
| 0 1 −5 | 3.6755 | 24.19 | 2 | 32.8 | 0.2 | 33.9 | 2.3 |
| 0 1 5 | 3.6239 | 24.54 | 2 | 14.5 | 0.0 | 24.2 | 1.1 |
| 0 1 −6 | 3.3280 | 26.77 | 2 | 14.3 | 0.0 | 43.2 | 3.0 |
| 0 1 −7 | 3.0212 | 29.54 | 2 | 33.9 | 0.1 | 29.4 | 1.2 |
| 1 0 1 | 3.0158 | 29.60 | 2 | 18.7 | 0.0 | 38.7 | 2.0 |
| 1 0 −2 | 2.9991 | 29.77 | 2 | 18.8 | 0.0 | 38.6 | 2.0 |
| 1 0 2 | 2.9420 | 30.36 | 2 | 12.7 | 0.0 | 48.1 | 3.0 |
| 1 0 −3 | 2.9163 | 30.63 | 2 | 11.8 | 0.0 | 32.8 | 1.4 |
| 0 0 9 | 2.8706 | 31.13 | 2 | 9.4 | 0.0 | 51.8 | 3.3 |
| 0 1 −8 | 2.7543 | 32.48 | 2 | 56.9 | 0.2 | 61.9 | 4.3 |
| 0 1 8 | 2.7195 | 32.91 | 2 | 19.3 | 0.0 | 71.3 | 5.6 |
| 1 −1 0 | 2.6291 | 34.07 | 2 | 61.8 | 0.3 | 52.2 | 2.8 |
| −1 1 1 | 2.6234 | 34.15 | 2 | 24.3 | 0.0 | 35.8 | 1.3 |
| 1 1 0 | 2.6234 | 34.15 | 2 | 32.4 | 0.1 | 34.8 | 1.2 |
| 1 −1 1 | 2.6078 | 34.36 | 2 | 62.4 | 0.3 | 38.5 | 1.5 |
| 1 1 1 | 2.5985 | 34.49 | 2 | 12.7 | 0.0 | 53.6 | 2.9 |
| 1 1 −2 | 2.5933 | 34.56 | 2 | 52.5 | 0.2 | 51.4 | 2.7 |
| 0 0 10 | 2.5836 | 34.69 | 2 | 23.5 | 0.0 | 33.3 | 1.1 |
| 0 2 0 | 2.5776 | 34.78 | 2 | 4.1 | 0.0 | 38.6 | 1.5 |
| 0 2 −1 | 2.5684 | 34.90 | 2 | 29.1 | 0.1 | 74.9 | 5.5 |
| 0 2 1 | 2.5613 | 35.01 | 2 | 39.5 | 0.1 | 34.1 | 1.1 |
| 1 0 −6 | 2.5419 | 35.28 | 2 | 47.8 | 0.1 | 42.9 | 1.8 |
| −1 1 3 | 2.5357 | 35.37 | 2 | 49.2 | 0.2 | 46.0 | 2.0 |
| 1 −1 3 | 2.4939 | 35.98 | 2 | 11.8 | 0.0 | 65.7 | 4.0 |
| 0 1 9 | 2.4931 | 36.00 | 2 | 31.9 | 0.1 | 55.4 | 2.9 |
| 1 1 −4 | 2.4688 | 36.36 | 2 | 23.8 | 0.0 | 50.3 | 2.3 |
| 1 −1 4 | 2.4101 | 37.28 | 2 | 40.2 | 0.1 | 34.0 | 1.0 |
| 1 0 −7 | 2.4032 | 37.39 | 2 | 74.5 | 0.3 | 40.8 | 1.4 |
| 1 0 7 | 2.3039 | 39.07 | 2 | 86.3 | 0.4 | 57.6 | 2.7 |
| 0 1 10 | 2.2968 | 39.19 | 2 | 66.6 | 0.2 | 40.7 | 1.3 |
| 1 0 −8 | 2.2673 | 39.72 | 2 | 90.8 | 0.4 | 36.4 | 1.0 |
| 1 −1 6 | 2.2147 | 40.71 | 2 | 11.4 | 0.0 | 38.2 | 1.1 |
| 1 1 −7 | 2.1842 | 41.30 | 2 | 12.3 | 0.0 | 46.9 | 1.6 |
| 1 0 8 | 2.1721 | 41.54 | 2 | 80.9 | 0.3 | 42.3 | 1.3 |
| 1 0 −9 | 2.1373 | 42.25 | 2 | 66.9 | 0.2 | 48.1 | 1.6 |
| 1 1 8 | 1.9936 | 45.46 | 2 | 13.8 | 0.0 | 41.0 | 1.0 |
| −1 1 9 | 1.9682 | 46.08 | 2 | 13.4 | 0.0 | 50.2 | 1.5 |
| −1 2 3 | 1.9290 | 47.07 | 2 | 54.9 | 0.1 | 46.3 | 1.2 |
| 1 1 9 | 1.8954 | 47.96 | 2 | 10.0 | 0.0 | 45.5 | 1.2 |
| −1 1 10 | 1.8708 | 48.63 | 2 | 11.1 | 0.0 | 51.8 | 1.5 |
| 0 3 0 | 1.7184 | 53.27 | 2 | 20.8 | 0.0 | 53.5 | 1.3 |
| 0 2 −12 | 1.6640 | 55.15 | 2 | 8.6 | 0.0 | 47.8 | 1.0 |
| 0 1 −15 | 1.6406 | 56.01 | 2 | 45.0 | 0.0 | 48.1 | 1.0 |
| 1 −1 13 | 1.5631 | 59.05 | 2 | 19.2 | 0.0 | 51.0 | 1.0 |
| 0 0 17 | 1.5197 | 60.91 | 2 | 17.9 | 0.0 | 52.1 | 1.0 |
| 1 1 −15 | 1.4698 | 63.21 | 2 | 24.6 | 0.0 | 55.0 | 1.1 |
| 2 −1 5 | 1.3952 | 67.02 | 2 | 15.2 | 0.0 | 61.6 | 1.3 |
| 2 1 −7 | 1.3809 | 67.81 | 2 | 6.3 | 0.0 | 58.2 | 1.1 |
| 1 −3 8 | 1.3551 | 69.28 | 2 | 18.2 | 0.0 | 63.3 | 1.3 |

### Limits

Texture, absorption, anomalous scattering and diffuse scattering are left out. The peaks' angles have no error bar, since the learned potential's relaxed structure is too far from DFT's for their lines to be compared. No thermal factors or expansion could be calculated for S23, since too many of its interpolated phonons in the learned potential are imaginary. Ordinary hydrogen gives neutrons a large incoherent background, and the deuteride's strengths would differ.

## Fermi surface and conduction of Sc2Ti3Si3H30 (S23)

The bands are VASP's, in r²SCAN, with a Hubbard U where the polymorph has one.

The values are those of state S23, which stands for the polymorph.

The cell, in Å, is the one relaxed in r²SCAN+rVV10, with 38 atoms. Tensors are in its Cartesian frame.

```
    3.0548    -0.0004    -0.0020
   -0.0090     5.1556    -0.0005
   -1.0922    -0.3624    25.8363
```

The density was found in r²SCAN without spin polarisation or U, in VASP, with plane waves to 500 eV on a 10×6×2 mesh. The levels were then calculated on a 22×14×4 mesh, at 620 distinct points, and BoltzTraP2's Fourier series carried them to a 165×99×21 one. All that took 3344 s on 16 CPUs (Intel Xeon). These are the levels of the 7 bands that come nearest to the Fermi level, in eV from VASP's value of it, at the 120 points where one is nearest.

| k | Band 47 | Band 48 | Band 49 | Band 50 | Band 51 | Band 52 | Band 53 |
| --- | --- | --- | --- | --- | --- | --- | --- |
| (−0.227, 0.214, 0) | −1.923 | −1.098 | −0.680 | −0.267 | −0.004 | 0.621 | 0.858 |
| (−0.227, 0.214, 0.25) | −1.923 | −1.098 | −0.680 | −0.267 | −0.004 | 0.621 | 0.858 |
| (0.227, −0.214, 0.25) | −1.923 | −1.098 | −0.680 | −0.267 | −0.004 | 0.621 | 0.858 |
| (−0.227, 0.214, 0.5) | −1.923 | −1.098 | −0.680 | −0.267 | −0.004 | 0.621 | 0.858 |
| (0.227, 0.214, 0) | −1.920 | −1.086 | −0.672 | −0.241 | −0.007 | 0.629 | 0.877 |
| (0.227, 0.214, 0.25) | −1.920 | −1.086 | −0.672 | −0.241 | −0.007 | 0.629 | 0.877 |
| (−0.227, −0.214, 0.25) | −1.920 | −1.086 | −0.672 | −0.241 | −0.007 | 0.629 | 0.877 |
| (0.227, 0.214, 0.5) | −1.920 | −1.086 | −0.672 | −0.241 | −0.007 | 0.629 | 0.877 |
| (0.182, 0, 0) | −1.587 | −0.774 | −0.461 | 0.008 | 0.289 | 0.755 | 0.855 |
| (0.182, 0, 0.25) | −1.587 | −0.774 | −0.461 | 0.008 | 0.289 | 0.755 | 0.855 |
| (−0.182, 0, 0.25) | −1.587 | −0.774 | −0.461 | 0.008 | 0.289 | 0.755 | 0.855 |
| (0.182, 0, 0.5) | −1.587 | −0.774 | −0.461 | 0.008 | 0.289 | 0.755 | 0.855 |
| (0.182, 0.071, 0) | −1.578 | −0.820 | −0.404 | −0.009 | 0.270 | 0.769 | 0.880 |
| (0.182, 0.071, 0.25) | −1.578 | −0.820 | −0.404 | −0.009 | 0.270 | 0.769 | 0.880 |
| (−0.182, −0.071, 0.25) | −1.578 | −0.820 | −0.404 | −0.009 | 0.270 | 0.769 | 0.880 |
| (0.182, 0.071, 0.5) | −1.578 | −0.820 | −0.404 | −0.009 | 0.270 | 0.769 | 0.880 |
| (−0.182, 0.071, 0) | −1.578 | −0.825 | −0.409 | −0.011 | 0.265 | 0.765 | 0.879 |
| (−0.182, 0.071, 0.25) | −1.578 | −0.825 | −0.409 | −0.011 | 0.265 | 0.765 | 0.879 |
| (0.182, −0.071, 0.25) | −1.578 | −0.825 | −0.409 | −0.011 | 0.265 | 0.765 | 0.879 |
| (−0.182, 0.071, 0.5) | −1.578 | −0.825 | −0.409 | −0.011 | 0.265 | 0.765 | 0.879 |
| (0.227, 0.286, 0) | −1.839 | −1.153 | −0.761 | −0.220 | −0.012 | 0.510 | 0.795 |
| (0.227, 0.286, 0.25) | −1.839 | −1.153 | −0.761 | −0.220 | −0.012 | 0.510 | 0.795 |
| (−0.227, −0.286, 0.25) | −1.839 | −1.153 | −0.761 | −0.220 | −0.012 | 0.510 | 0.795 |
| (0.227, 0.286, 0.5) | −1.839 | −1.153 | −0.761 | −0.220 | −0.012 | 0.510 | 0.795 |
| (−0.227, 0.286, 0) | −1.844 | −1.165 | −0.766 | −0.249 | −0.016 | 0.504 | 0.779 |
| (−0.227, 0.286, 0.25) | −1.844 | −1.165 | −0.766 | −0.249 | −0.016 | 0.504 | 0.779 |
| (0.227, −0.286, 0.25) | −1.844 | −1.165 | −0.766 | −0.249 | −0.016 | 0.504 | 0.779 |
| (−0.227, 0.286, 0.5) | −1.844 | −1.165 | −0.766 | −0.249 | −0.016 | 0.504 | 0.779 |
| (0.136, 0.214, 0) | −1.001 | −0.839 | −0.017 | 0.098 | 0.419 | 0.778 | 0.921 |
| (0.136, 0.214, 0.25) | −1.001 | −0.839 | −0.017 | 0.098 | 0.419 | 0.778 | 0.921 |
| (−0.136, −0.214, 0.25) | −1.001 | −0.839 | −0.017 | 0.098 | 0.419 | 0.778 | 0.921 |
| (0.136, 0.214, 0.5) | −1.001 | −0.839 | −0.017 | 0.098 | 0.419 | 0.778 | 0.921 |
| (−0.227, 0.143, 0) | −1.973 | −1.034 | −0.597 | −0.277 | −0.023 | 0.738 | 0.924 |
| (−0.227, 0.143, 0.25) | −1.973 | −1.034 | −0.597 | −0.277 | −0.023 | 0.738 | 0.924 |
| (0.227, −0.143, 0.25) | −1.973 | −1.034 | −0.597 | −0.277 | −0.023 | 0.738 | 0.924 |
| (−0.227, 0.143, 0.5) | −1.973 | −1.034 | −0.597 | −0.277 | −0.023 | 0.738 | 0.924 |
| (0.227, 0.143, 0) | −1.972 | −1.025 | −0.587 | −0.265 | −0.025 | 0.748 | 0.938 |
| (0.227, 0.143, 0.25) | −1.972 | −1.025 | −0.587 | −0.265 | −0.025 | 0.748 | 0.938 |
| (−0.227, −0.143, 0.25) | −1.972 | −1.025 | −0.587 | −0.265 | −0.025 | 0.748 | 0.938 |
| (0.227, 0.143, 0.5) | −1.972 | −1.025 | −0.587 | −0.265 | −0.025 | 0.748 | 0.938 |
| (0.227, 0.5, 0) | −1.504 | −1.113 | −0.718 | −0.234 | −0.026 | 0.174 | 0.600 |
| (0.227, 0.5, 0.25) | −1.504 | −1.113 | −0.718 | −0.234 | −0.026 | 0.174 | 0.600 |
| (−0.227, 0.5, 0.25) | −1.504 | −1.113 | −0.718 | −0.234 | −0.026 | 0.174 | 0.600 |
| (0.227, 0.5, 0.5) | −1.504 | −1.113 | −0.718 | −0.234 | −0.026 | 0.174 | 0.600 |
| (0.091, 0.143, 0) | −0.775 | −0.569 | −0.027 | 0.353 | 0.589 | 0.880 | 0.940 |
| (0.091, 0.143, 0.25) | −0.775 | −0.569 | −0.027 | 0.353 | 0.589 | 0.880 | 0.940 |
| (−0.091, −0.143, 0.25) | −0.775 | −0.569 | −0.027 | 0.353 | 0.589 | 0.880 | 0.940 |
| (0.091, 0.143, 0.5) | −0.775 | −0.569 | −0.027 | 0.353 | 0.589 | 0.880 | 0.940 |
| (−0.136, 0.214, 0) | −1.000 | −0.845 | −0.028 | 0.084 | 0.414 | 0.772 | 0.916 |
| (−0.136, 0.214, 0.25) | −1.000 | −0.845 | −0.028 | 0.084 | 0.414 | 0.772 | 0.916 |
| (0.136, −0.214, 0.25) | −1.000 | −0.845 | −0.028 | 0.084 | 0.414 | 0.772 | 0.916 |
| (−0.136, 0.214, 0.5) | −1.000 | −0.845 | −0.028 | 0.084 | 0.414 | 0.772 | 0.916 |
| (−0.091, 0.143, 0) | −0.779 | −0.571 | −0.030 | 0.350 | 0.584 | 0.878 | 0.935 |
| (0.227, 0.357, 0) | −1.657 | −1.213 | −0.787 | −0.221 | −0.030 | 0.389 | 0.701 |
| (−0.091, 0.143, 0.25) | −0.779 | −0.571 | −0.030 | 0.350 | 0.584 | 0.878 | 0.935 |
| (0.227, 0.357, 0.25) | −1.657 | −1.213 | −0.787 | −0.221 | −0.030 | 0.389 | 0.701 |
| (−0.227, −0.357, 0.25) | −1.657 | −1.213 | −0.787 | −0.221 | −0.030 | 0.389 | 0.701 |
| (0.091, −0.143, 0.25) | −0.779 | −0.571 | −0.030 | 0.350 | 0.584 | 0.878 | 0.935 |
| (−0.091, 0.143, 0.5) | −0.779 | −0.571 | −0.030 | 0.350 | 0.584 | 0.878 | 0.935 |
| (0.227, 0.357, 0.5) | −1.657 | −1.213 | −0.787 | −0.221 | −0.030 | 0.389 | 0.701 |
| (0.227, 0.429, 0) | −1.515 | −1.170 | −0.753 | −0.232 | −0.031 | 0.252 | 0.627 |
| (0.227, 0.429, 0.25) | −1.515 | −1.170 | −0.753 | −0.232 | −0.031 | 0.252 | 0.627 |
| (−0.227, −0.429, 0.25) | −1.515 | −1.170 | −0.753 | −0.232 | −0.031 | 0.252 | 0.627 |
| (0.227, 0.429, 0.5) | −1.515 | −1.170 | −0.753 | −0.232 | −0.031 | 0.252 | 0.627 |
| (0.182, 0.357, 0) | −1.391 | −0.949 | −0.618 | −0.032 | 0.187 | 0.502 | 0.748 |
| (0.182, 0.357, 0.25) | −1.391 | −0.949 | −0.618 | −0.032 | 0.187 | 0.502 | 0.748 |
| (−0.182, −0.357, 0.25) | −1.391 | −0.949 | −0.618 | −0.032 | 0.187 | 0.502 | 0.748 |
| (0.182, 0.357, 0.5) | −1.391 | −0.949 | −0.618 | −0.032 | 0.187 | 0.502 | 0.748 |
| (0.227, 0, 0) | −2.008 | −0.930 | −0.603 | −0.252 | −0.033 | 0.801 | 0.958 |
| (0.227, 0, 0.25) | −2.008 | −0.930 | −0.603 | −0.252 | −0.033 | 0.801 | 0.958 |
| (−0.227, 0, 0.25) | −2.008 | −0.930 | −0.603 | −0.252 | −0.033 | 0.801 | 0.958 |
| (0.227, 0, 0.5) | −2.008 | −0.930 | −0.603 | −0.252 | −0.033 | 0.801 | 0.958 |
| (0.182, 0.286, 0) | −1.449 | −0.950 | −0.484 | −0.034 | 0.207 | 0.641 | 0.790 |
| (0.182, 0.286, 0.25) | −1.449 | −0.950 | −0.484 | −0.034 | 0.206 | 0.641 | 0.790 |
| (−0.182, −0.286, 0.25) | −1.449 | −0.950 | −0.484 | −0.034 | 0.206 | 0.641 | 0.790 |
| (0.182, 0.286, 0.5) | −1.449 | −0.950 | −0.484 | −0.034 | 0.207 | 0.641 | 0.790 |
| (0.227, 0.071, 0) | −2.002 | −0.962 | −0.580 | −0.261 | −0.035 | 0.800 | 0.966 |
| (0.227, 0.071, 0.25) | −2.002 | −0.962 | −0.580 | −0.261 | −0.035 | 0.800 | 0.966 |
| (−0.227, −0.071, 0.25) | −2.002 | −0.962 | −0.580 | −0.261 | −0.035 | 0.800 | 0.966 |
| (0.227, 0.071, 0.5) | −2.002 | −0.962 | −0.580 | −0.261 | −0.035 | 0.800 | 0.966 |
| (−0.227, 0.071, 0) | −2.003 | −0.967 | −0.587 | −0.262 | −0.036 | 0.793 | 0.960 |
| (−0.227, 0.071, 0.25) | −2.003 | −0.967 | −0.587 | −0.262 | −0.036 | 0.793 | 0.960 |
| (0.227, −0.071, 0.25) | −2.003 | −0.967 | −0.587 | −0.262 | −0.036 | 0.793 | 0.960 |
| (−0.227, 0.071, 0.5) | −2.003 | −0.967 | −0.587 | −0.262 | −0.036 | 0.793 | 0.960 |
| (−0.227, 0.357, 0) | −1.666 | −1.224 | −0.790 | −0.245 | −0.041 | 0.386 | 0.694 |
| (−0.227, 0.429, 0) | −1.521 | −1.178 | −0.753 | −0.248 | −0.041 | 0.254 | 0.627 |
| (−0.227, 0.357, 0.25) | −1.666 | −1.224 | −0.790 | −0.245 | −0.041 | 0.386 | 0.694 |
| (−0.227, 0.429, 0.25) | −1.521 | −1.178 | −0.753 | −0.248 | −0.041 | 0.254 | 0.627 |
| (0.227, −0.429, 0.25) | −1.521 | −1.178 | −0.753 | −0.248 | −0.041 | 0.254 | 0.627 |
| (0.227, −0.357, 0.25) | −1.666 | −1.224 | −0.790 | −0.245 | −0.041 | 0.386 | 0.694 |
| (−0.227, 0.357, 0.5) | −1.666 | −1.224 | −0.790 | −0.245 | −0.041 | 0.386 | 0.694 |
| (−0.227, 0.429, 0.5) | −1.521 | −1.178 | −0.753 | −0.248 | −0.041 | 0.254 | 0.627 |
| (−0.045, 0.143, 0) | −0.726 | −0.368 | 0.046 | 0.407 | 0.781 | 0.919 | 1.006 |
| (−0.045, 0.143, 0.25) | −0.726 | −0.368 | 0.046 | 0.407 | 0.781 | 0.919 | 1.006 |
| (0.045, −0.143, 0.25) | −0.726 | −0.368 | 0.046 | 0.407 | 0.781 | 0.919 | 1.006 |
| (−0.045, 0.143, 0.5) | −0.726 | −0.368 | 0.046 | 0.407 | 0.781 | 0.919 | 1.006 |
| (0.045, 0.143, 0) | −0.723 | −0.366 | 0.047 | 0.407 | 0.782 | 0.921 | 1.009 |
| (0.045, 0.143, 0.25) | −0.723 | −0.366 | 0.047 | 0.407 | 0.782 | 0.921 | 1.009 |
| (−0.045, −0.143, 0.25) | −0.723 | −0.366 | 0.047 | 0.407 | 0.782 | 0.921 | 1.009 |
| (0.045, 0.143, 0.5) | −0.723 | −0.366 | 0.047 | 0.407 | 0.782 | 0.921 | 1.009 |
| (0.182, 0.429, 0) | −1.272 | −0.965 | −0.677 | −0.051 | 0.162 | 0.387 | 0.719 |
| (0.182, 0.429, 0.25) | −1.272 | −0.965 | −0.677 | −0.051 | 0.162 | 0.387 | 0.719 |
| (−0.182, −0.429, 0.25) | −1.272 | −0.965 | −0.677 | −0.051 | 0.162 | 0.387 | 0.719 |
| (0.182, 0.429, 0.5) | −1.272 | −0.965 | −0.677 | −0.051 | 0.162 | 0.387 | 0.719 |
| (0.182, 0.143, 0) | −1.548 | −0.894 | −0.323 | −0.055 | 0.238 | 0.791 | 0.908 |
| (0.182, 0.143, 0.25) | −1.548 | −0.894 | −0.323 | −0.055 | 0.238 | 0.791 | 0.908 |
| (−0.182, −0.143, 0.25) | −1.548 | −0.894 | −0.323 | −0.055 | 0.238 | 0.791 | 0.908 |
| (0.182, 0.143, 0.5) | −1.548 | −0.894 | −0.323 | −0.055 | 0.238 | 0.791 | 0.908 |
| (−0.182, 0.357, 0) | −1.391 | −0.957 | −0.622 | −0.057 | 0.175 | 0.503 | 0.743 |
| (−0.182, 0.357, 0.25) | −1.391 | −0.957 | −0.622 | −0.057 | 0.175 | 0.503 | 0.743 |
| (0.182, −0.357, 0.25) | −1.391 | −0.957 | −0.622 | −0.057 | 0.175 | 0.503 | 0.743 |
| (−0.182, 0.357, 0.5) | −1.391 | −0.957 | −0.622 | −0.057 | 0.175 | 0.503 | 0.743 |
| (0.182, 0.214, 0) | −1.500 | −0.939 | −0.351 | −0.061 | 0.221 | 0.772 | 0.827 |
| (0.182, 0.214, 0.25) | −1.500 | −0.939 | −0.351 | −0.061 | 0.221 | 0.772 | 0.827 |
| (−0.182, −0.214, 0.25) | −1.500 | −0.939 | −0.351 | −0.061 | 0.221 | 0.772 | 0.827 |
| (0.182, 0.214, 0.5) | −1.500 | −0.939 | −0.351 | −0.061 | 0.221 | 0.772 | 0.827 |
| (−0.182, 0.286, 0) | −1.447 | −0.960 | −0.491 | −0.063 | 0.199 | 0.640 | 0.780 |
| (−0.182, 0.286, 0.25) | −1.447 | −0.960 | −0.491 | −0.063 | 0.199 | 0.640 | 0.780 |
| (0.182, −0.286, 0.25) | −1.447 | −0.960 | −0.491 | −0.063 | 0.199 | 0.640 | 0.780 |
| (−0.182, 0.286, 0.5) | −1.447 | −0.960 | −0.491 | −0.063 | 0.199 | 0.640 | 0.780 |

For the density VASP printed:

```
       N       E                     dE             d eps       ncg     rms          rms(c)
DAV:   1    -0.209740626094E+03   -0.20974E+03   -0.25119E+00 17440   0.127E+01    0.337E+00
DAV:   2    -0.209782952867E+03   -0.42327E-01   -0.19897E+00 19984   0.113E+01    0.358E+00
DAV:   3    -0.209569753674E+03    0.21320E+00   -0.15855E+00 19880   0.736E+00    0.196E+00
DAV:   4    -0.209568161886E+03    0.15918E-02   -0.59320E-01 20464   0.356E+00    0.161E+00
DAV:   5    -0.209541724101E+03    0.26438E-01   -0.29299E-01 20792   0.255E+00    0.881E-01
DAV:   6    -0.209535325270E+03    0.63988E-02   -0.75795E-02 20880   0.161E+00    0.326E-01
DAV:   7    -0.209532862094E+03    0.24632E-02   -0.11327E-02 20544   0.781E-01    0.143E-01
DAV:   8    -0.209532572029E+03    0.29006E-03   -0.17221E-03 20576   0.259E-01    0.928E-02
DAV:   9    -0.209532355990E+03    0.21604E-03   -0.38892E-04 18328   0.136E-01    0.420E-02
DAV:  10    -0.209532335490E+03    0.20500E-04   -0.16857E-04 15016   0.767E-02    0.236E-02
DAV:  11    -0.209532289330E+03    0.46160E-04   -0.43986E-05 12904   0.745E-02    0.100E-02
DAV:  12    -0.209532292639E+03   -0.33097E-05   -0.55593E-05 13056   0.360E-02
   1 F= -.20953229E+03 E0= -.20952654E+03  d E =-.114958E-01
```

### The Fermi surface

Counting the electrons on the fine mesh at 300 K puts the Fermi level −38 meV from VASP's. The sheets are:

| Band | Share of the zone filled | States per eV and cell | Speed (10⁶ m/s) | Width (eV) |
| --- | --- | --- | --- | --- |
| 49 | 0.819 | 0.742 | 0.49 | 2.08 |
| 50 | 0.641 | 0.883 | 0.34 | 1.63 |
| 51 | 0.540 | 0.748 | 0.40 | 1.57 |

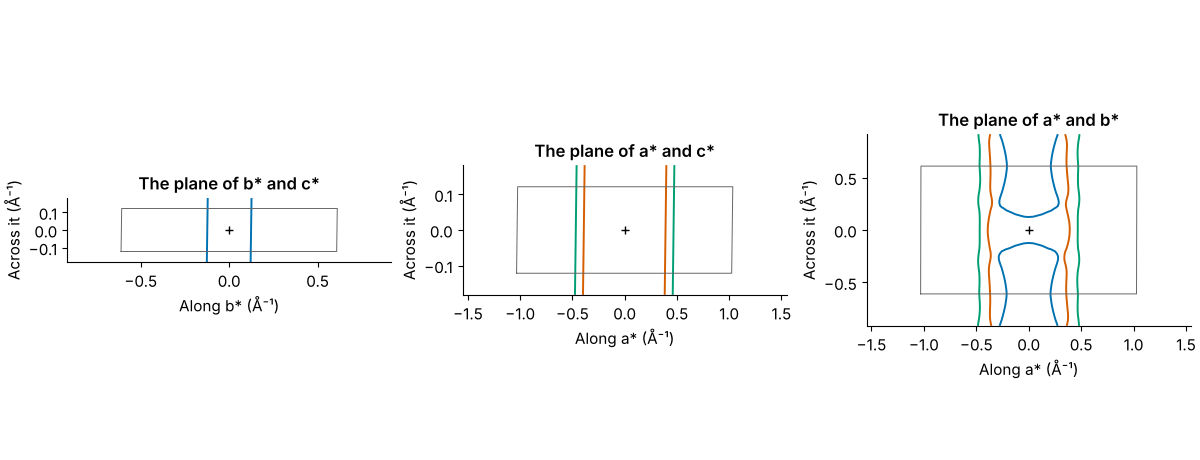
The Fermi surface of Sc2Ti3Si3H30 (S23), cut by three planes through Γ, which the cross marks. The grey outline is one cell of the reciprocal lattice, whose a*, b* and c* lie along the Cartesian directions (1.00, 0.00, 0.04), (0.00, 1.00, 0.01) and (0.00, 0.00, 1.00). A long, thin plane is stretched, so its two axes have different scales. Colours tell the bands apart.

### Conduction

With one time τ between collisions, σ/τ = e² ∑ vv (−∂f/∂E) over a unit volume. At 300 K, in 10¹⁹ S/(m s), it is:

```
   13.952     0.025    -0.009
    0.025     2.008     0.000
   -0.009     0.000     0.000
```

Each principal value gives a plasma energy ħ√(σ/τε₀). With one free path λ instead, σ/λ is the same sum with each term over its speed. In 10¹⁴ S/m² it is:

```
    3.113     0.004    -0.002
    0.004     0.559     0.000
   -0.002     0.000     0.000
```

3 bands cross the Fermi level, with 0.062 states per eV and atom and a root mean square speed of 0.41×10⁶ m/s. The unscreened plasma energies along the principal axes are under 0.01, 0.99 and 2.6 eV. The product of the resistivity and the free path is 82×10⁻¹⁶ Ω m², the inverse of the mean σ/λ, which is for grains side by side.

| T (K) | Fermi level (meV) | States per eV and atom | σ/τ (S/(m s)) | σ/τ on the coarser mesh | S (μV/K) | S on the coarser mesh |
| --- | --- | --- | --- | --- | --- | --- |
| 300 | −38 | 0.0625 | 5.32×10¹⁹ | 5.08×10¹⁹ | +3.1 | +2.1 |
| 600 | −36 | 0.0651 | 5.24×10¹⁹ | 5.02×10¹⁹ | +5.7 | +4.0 |
| 900 | −33 | 0.0704 | 5.17×10¹⁹ | 4.94×10¹⁹ | +7.8 | +5.6 |

### Limits

The crystal conducts over twenty times worse along (0.00, 0.00, 1.00) than across it, so band transport hardly applies that way. A mesh twice as coarse, on the same density, changes the mean σ/τ by 4%, and a Fourier series smooths the places where bands cross. Spin–orbit coupling is left out. The time between collisions wasn't calculated, since that needs the coupling to phonons, so no resistivity is predicted. One time for all carriers often gives a metal's Seebeck coefficient the wrong sign.
